# Simulated properties of KAsPo3, polymorph S5

The nominal charges in KAsPo3 are K +1, As +5 and Po -2. A structure search gave the polymorphs and their orderings their names. PET-MAD and PET-OMat are open learned potentials, and are named wherever they're used. These logs supplement a report on the compound, whose other calculations supply the inputs that aren't derived here.

S5, an ordered state, as partly relaxed in r²SCAN+rVV10 with no U, in fractional coordinates:
P1; a 6.559, b 9.464, c 12.932, α 106.5, β 96.1, γ 101.9
K 0.945 0.286 0.968
K 0.758 0.798 0.546
K 0.279 0.275 0.473
K 0.082 0.804 0.050
Po 0.840 0.422 0.559
Po 0.535 0.677 0.968
Po 0.710 0.176 0.689
Po 0.133 0.886 0.799
Po 0.232 0.214 0.729
Po 0.638 0.916 0.813
Po 0.489 0.396 0.055
Po 0.197 0.658 0.457
Po 0.405 0.168 0.205
Po 0.806 0.862 0.290
Po 0.908 0.191 0.219
Po 0.328 0.892 0.329
As 0.016 0.575 0.770
As 0.365 0.526 0.753
As 0.668 0.551 0.267
As 0.016 0.500 0.246
K has 6 to 8 Po at 3.47–4.20 Å (uncounted ones from 4.29); As has 2 Po at 2.70–2.81 Å; As–As contacts of 2.45 Å; Po–Po contacts of 3.14–3.17 Å.
By those neighbours, the K polyhedra share corners, edges and faces with one another and form a three-dimensional network; no two As share an anion. All the bonds between cations and anions together form a three-dimensional network.

A calculation below may use another cell or other axes, or relax the structure again.

## Powder patterns and thermal motion of polymorph S5

DFT here is VASP in r²SCAN+rVV10.

The potential here is PET-MAD (pet-mad-s v1.6.0), an open one that learned r²SCAN and covers these elements. It has no spin–orbit coupling, and no bar covers that. Po is given a mass of 208.98, and the heat and damage of radioactive decay are left out.

A powder pattern is how a laboratory would recognise the phase. The lines' places follow from the cell by Bragg's law, λ = 2d sin θ, and their strengths from the structure factor F = Σ f·exp(−2π² g·U·g)·exp(2πi g·r), summed over the atoms. Here g is the reciprocal vector of length 1/d, r an atom's place, U its tensor of mean square displacements, and f its scattering strength. For X-rays f starts at the atomic number and falls with sin θ/λ, and for neutrons it's a fixed length, which doesn't grow with the atomic number. Both come from standard tables for neutral, natural atoms. The wavelength is set to λ = 1.5406 Å (copper Kα₁) throughout.

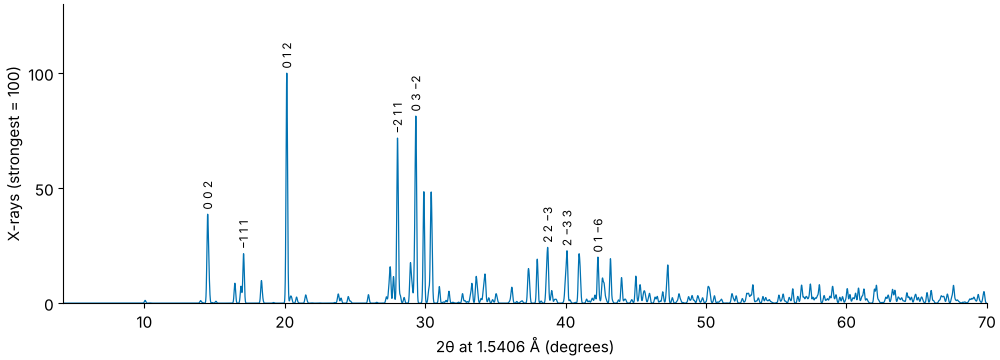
The calculated powder pattern of S5, for X-rays. Lines are given a full width of 0.12°, and some strong peaks are labelled, in the conventional cell of S5, by the reflection that adds the most at their top.

### Polymorph S5

DFT's static cell, in P1, has a = 6.559, b = 9.464 and c = 12.932 Å, with α = 106.5°, β = 96.1° and γ = 101.9°. No thermal expansion could be calculated for it, so that cell is used, and a warm sample's lines would shift.

Its harmonic phonons in PET-MAD aren't all real as interpolated, so no thermal factors are applied, and the lines at high angles are too strong.

#### The strongest X-ray line, worked through

For 0 1 2, d = 4.4045 Å, so 2θ = 20.14° and sin θ/λ = 0.1135 per Å. Each element's sum is over its atoms in the calculated cell of 20, and holds their phases.

| Element | f (electrons) | Sum, real part | Imaginary part |
| --- | --- | --- | --- |
| K | 16.33 | 1.951 | 0.750 |
| As | 29.91 | 3.584 | 1.325 |
| Po | 78.25 | −10.464 | −3.867 |

Adding f times each sum gives |F| = 724.5 electrons. The line's strength is |F|² times the number of equivalent reflections, 2, times the Lorentz and polarisation factor (1 + cos²2θ)/(sin²θ·cos θ) = 62.5.

#### Lines

From 2θ = 3.1° to 70°, 225 distinct reflections reach 1% of the strongest for X-rays. These are the 150 strongest. Reflections that overlap are listed apart.

| h k l | d (Å) | 2θ (°) | Equivalents | X-ray F (electrons) | X-ray strength (strongest = 100) |
| --- | --- | --- | --- | --- | --- |
| 0 0 2 | 6.1019 | 14.50 | 2 | 315.9 | 37.3 |
| 1 0 −1 | 6.0635 | 14.60 | 2 | 178.5 | 11.7 |
| 1 −1 1 | 5.3852 | 16.45 | 2 | 175.8 | 8.9 |
| 1 0 1 | 5.2473 | 16.88 | 2 | 166.3 | 7.6 |
| −1 1 1 | 5.1910 | 17.07 | 2 | 287.7 | 22.2 |
| 1 0 −2 | 4.8347 | 18.34 | 2 | 204.8 | 9.7 |
| 0 1 2 | 4.4045 | 20.14 | 2 | 724.5 | 100.0 |
| 0 2 0 | 4.3952 | 20.19 | 2 | 151.2 | 4.3 |
| 1 1 −2 | 4.3486 | 20.41 | 2 | 115.9 | 2.5 |
| 1 −1 2 | 4.3310 | 20.49 | 2 | 103.4 | 2.0 |
| 0 2 −2 | 4.2590 | 20.84 | 2 | 123.6 | 2.7 |
| 1 −2 1 | 4.1335 | 21.48 | 2 | 112.0 | 2.1 |
| 1 0 −3 | 3.7321 | 23.82 | 2 | 157.9 | 3.4 |
| −1 2 1 | 3.7036 | 24.01 | 2 | 131.0 | 2.3 |
| 1 1 −3 | 3.6269 | 24.52 | 2 | 152.6 | 2.9 |
| 1 2 −1 | 3.4295 | 25.96 | 2 | 183.2 | 3.8 |
| −1 1 3 | 3.2711 | 27.24 | 2 | 167.0 | 2.8 |
| 1 1 2 | 3.2510 | 27.41 | 2 | 207.9 | 4.3 |
| 2 −1 0 | 3.2392 | 27.51 | 2 | 394.7 | 15.5 |
| 0 1 −4 | 3.2128 | 27.74 | 2 | 349.2 | 11.9 |
| −2 1 1 | 3.1818 | 28.02 | 2 | 804.2 | 61.7 |
| 1 0 3 | 3.1757 | 28.08 | 2 | 454.0 | 19.6 |
| −1 2 2 | 3.1586 | 28.23 | 2 | 139.0 | 1.8 |
| 0 2 2 | 3.1293 | 28.50 | 2 | 166.3 | 2.5 |
| 2 −1 1 | 3.0821 | 28.95 | 2 | 421.8 | 15.8 |
| 0 3 −1 | 3.0778 | 28.99 | 2 | 159.2 | 2.3 |
| 1 2 −3 | 3.0696 | 29.07 | 2 | 298.8 | 7.9 |
| 0 0 4 | 3.0509 | 29.25 | 2 | 441.8 | 17.0 |
| 0 3 −2 | 3.0417 | 29.34 | 2 | 958.8 | 79.5 |
| 0 2 −4 | 2.9853 | 29.91 | 2 | 775.5 | 49.9 |
| 1 −3 0 | 2.9513 | 30.26 | 2 | 263.9 | 5.6 |
| 1 −3 2 | 2.9419 | 30.36 | 2 | 149.7 | 1.8 |
| −2 1 2 | 2.9402 | 30.38 | 2 | 156.5 | 2.0 |
| 2 0 1 | 2.9360 | 30.42 | 2 | 705.4 | 39.8 |
| 0 3 0 | 2.9301 | 30.48 | 2 | 408.9 | 13.3 |
| 2 −2 1 | 2.8818 | 31.01 | 2 | 310.8 | 7.4 |
| −2 2 1 | 2.8209 | 31.69 | 2 | 270.0 | 5.3 |
| 2 0 −3 | 2.7395 | 32.66 | 2 | 248.9 | 4.3 |
| 1 −2 4 | 2.6950 | 33.22 | 2 | 205.0 | 2.8 |
| 1 1 3 | 2.6859 | 33.33 | 2 | 363.0 | 8.7 |
| −1 2 3 | 2.6632 | 33.63 | 2 | 407.2 | 10.7 |
| −1 1 4 | 2.6559 | 33.72 | 2 | 290.3 | 5.4 |
| 0 1 4 | 2.6364 | 33.98 | 2 | 181.1 | 2.1 |
| 2 0 2 | 2.6237 | 34.15 | 2 | 295.4 | 5.4 |
| −2 1 3 | 2.6171 | 34.24 | 2 | 292.0 | 5.3 |
| 2 1 −3 | 2.6137 | 34.28 | 2 | 371.9 | 8.6 |
| −2 2 2 | 2.5955 | 34.53 | 2 | 197.8 | 2.4 |
| 1 3 −1 | 2.5585 | 35.04 | 2 | 247.4 | 3.6 |
| 1 3 −3 | 2.4836 | 36.14 | 2 | 232.1 | 3.0 |
| 1 1 −5 | 2.4800 | 36.19 | 2 | 304.3 | 5.1 |
| 2 2 −2 | 2.4064 | 37.34 | 2 | 491.4 | 12.4 |
| 2 2 −1 | 2.4014 | 37.42 | 2 | 399.3 | 8.1 |
| 2 1 −4 | 2.3677 | 37.97 | 2 | 379.6 | 7.1 |
| −2 3 1 | 2.3673 | 37.98 | 2 | 307.5 | 4.7 |
| 0 3 2 | 2.3664 | 37.99 | 2 | 409.1 | 8.3 |
| 1 −4 1 | 2.3296 | 38.62 | 2 | 269.0 | 3.4 |
| −2 2 3 | 2.3272 | 38.66 | 2 | 452.3 | 9.7 |
| 2 2 −3 | 2.3225 | 38.74 | 2 | 669.5 | 21.2 |
| 2 0 3 | 2.3065 | 39.02 | 2 | 308.1 | 4.4 |
| 1 3 1 | 2.2523 | 40.00 | 2 | 468.8 | 9.7 |
| 2 −3 3 | 2.2465 | 40.11 | 2 | 714.1 | 22.3 |
| 0 2 4 | 2.2023 | 40.95 | 2 | 672.8 | 18.9 |
| 0 4 0 | 2.1976 | 41.04 | 2 | 539.8 | 12.1 |
| 1 −3 5 | 2.1449 | 42.09 | 2 | 302.5 | 3.6 |
| 0 1 −6 | 2.1348 | 42.30 | 2 | 726.6 | 20.5 |
| 2 0 −5 | 2.1203 | 42.61 | 2 | 399.4 | 6.1 |
| −3 1 2 | 2.1182 | 42.65 | 2 | 359.4 | 4.9 |
| 2 1 −5 | 2.1137 | 42.74 | 2 | 449.4 | 7.7 |
| 2 −4 1 | 2.0927 | 43.20 | 2 | 727.5 | 19.6 |
| 2 1 3 | 2.0570 | 43.98 | 2 | 540.4 | 10.4 |
| −3 2 2 | 2.0132 | 44.99 | 2 | 373.8 | 4.7 |
| −2 1 5 | 2.0123 | 45.01 | 2 | 469.5 | 7.4 |
| −2 3 3 | 2.0034 | 45.23 | 2 | 232.2 | 1.8 |
| 2 3 −1 | 1.9998 | 45.31 | 2 | 479.3 | 7.6 |
| 0 3 −6 | 1.9902 | 45.54 | 2 | 309.2 | 3.1 |
| 2 −4 3 | 1.9869 | 45.62 | 2 | 336.9 | 3.7 |
| 3 −1 2 | 1.9838 | 45.70 | 2 | 252.7 | 2.1 |
| −2 4 1 | 1.9722 | 45.98 | 2 | 348.9 | 3.9 |
| −1 4 2 | 1.9566 | 46.37 | 2 | 280.5 | 2.5 |
| 1 −1 6 | 1.9502 | 46.53 | 2 | 247.2 | 1.9 |
| 1 1 5 | 1.9356 | 46.90 | 2 | 337.5 | 3.5 |
| 2 3 0 | 1.9242 | 47.20 | 2 | 399.8 | 4.9 |
| 2 −2 5 | 1.9208 | 47.29 | 2 | 725.3 | 15.9 |
| −1 3 4 | 1.9087 | 47.60 | 2 | 286.6 | 2.4 |
| 3 0 2 | 1.8911 | 48.07 | 2 | 372.3 | 4.0 |
| 2 0 −6 | 1.8660 | 48.76 | 2 | 316.9 | 2.8 |
| 0 1 6 | 1.8572 | 49.01 | 2 | 280.8 | 2.2 |
| 3 1 −4 | 1.8434 | 49.40 | 2 | 259.1 | 1.8 |
| 2 1 4 | 1.8308 | 49.76 | 2 | 289.2 | 2.3 |
| 1 4 1 | 1.8182 | 50.13 | 2 | 432.2 | 4.9 |
| 2 3 1 | 1.8151 | 50.22 | 2 | 359.1 | 3.4 |
| 0 4 −6 | 1.8024 | 50.60 | 2 | 355.7 | 3.3 |
| 1 0 −7 | 1.7619 | 51.85 | 2 | 405.3 | 4.0 |
| 3 −4 0 | 1.7525 | 52.15 | 2 | 367.1 | 3.3 |
| 2 −5 3 | 1.7294 | 52.90 | 2 | 401.9 | 3.8 |
| −1 5 1 | 1.7262 | 53.00 | 2 | 349.7 | 2.9 |
| 3 2 −4 | 1.7244 | 53.07 | 2 | 308.5 | 2.2 |
| 1 −2 7 | 1.7208 | 53.18 | 2 | 373.6 | 3.2 |
| −2 4 3 | 1.7161 | 53.34 | 2 | 558.5 | 7.2 |
| −1 3 5 | 1.6952 | 54.05 | 2 | 354.5 | 2.8 |
| 3 −1 4 | 1.6896 | 54.25 | 2 | 321.1 | 2.3 |
| −2 5 1 | 1.6629 | 55.19 | 2 | 405.8 | 3.5 |
| 2 0 −7 | 1.6544 | 55.50 | 2 | 432.8 | 3.9 |
| 2 2 −7 | 1.6429 | 55.92 | 2 | 340.4 | 2.4 |
| −2 3 5 | 1.6361 | 56.18 | 2 | 465.6 | 4.4 |
| 2 1 5 | 1.6357 | 56.19 | 2 | 310.1 | 2.0 |
| 4 −1 0 | 1.6264 | 56.54 | 2 | 385.7 | 3.0 |
| 4 −2 0 | 1.6196 | 56.80 | 2 | 365.3 | 2.7 |
| −4 2 1 | 1.6191 | 56.82 | 2 | 505.2 | 5.1 |
| 2 4 −5 | 1.6153 | 56.96 | 2 | 336.6 | 2.2 |
| 1 0 7 | 1.6096 | 57.18 | 2 | 321.6 | 2.0 |
| 0 5 −6 | 1.6032 | 57.43 | 2 | 622.1 | 7.5 |
| 1 5 −5 | 1.5986 | 57.61 | 2 | 330.8 | 2.1 |
| −4 2 2 | 1.5909 | 57.92 | 2 | 326.8 | 2.0 |
| 4 −1 1 | 1.5869 | 58.08 | 2 | 595.4 | 6.7 |
| −3 1 6 | 1.5684 | 58.83 | 2 | 362.5 | 2.4 |
| 0 4 4 | 1.5646 | 58.99 | 2 | 325.8 | 1.9 |
| 0 5 2 | 1.5634 | 59.04 | 2 | 524.7 | 5.0 |
| 2 3 −7 | 1.5581 | 59.26 | 2 | 417.4 | 3.2 |
| 3 −5 0 | 1.5516 | 59.53 | 2 | 379.0 | 2.6 |
| 2 4 1 | 1.5471 | 59.72 | 2 | 338.9 | 2.0 |
| 3 3 0 | 1.5394 | 60.05 | 2 | 426.2 | 3.2 |
| 0 6 −2 | 1.5389 | 60.07 | 2 | 352.0 | 2.2 |
| 2 4 −6 | 1.5348 | 60.25 | 2 | 469.6 | 3.8 |
| 4 −1 2 | 1.5257 | 60.65 | 2 | 333.9 | 1.9 |
| 0 0 8 | 1.5255 | 60.66 | 2 | 382.7 | 2.5 |
| 0 6 −4 | 1.5208 | 60.86 | 2 | 615.1 | 6.5 |
| 4 0 −4 | 1.5159 | 61.08 | 2 | 327.3 | 1.8 |
| 4 1 −3 | 1.5121 | 61.25 | 2 | 589.1 | 5.8 |
| 1 3 5 | 1.4957 | 62.00 | 2 | 396.7 | 2.6 |
| 2 −1 7 | 1.4956 | 62.00 | 2 | 449.1 | 3.3 |
| 0 4 −8 | 1.4927 | 62.14 | 2 | 688.9 | 7.7 |
| 2 5 −3 | 1.4781 | 62.82 | 2 | 339.9 | 1.8 |
| 2 2 5 | 1.4748 | 62.97 | 2 | 388.7 | 2.4 |
| −2 2 7 | 1.4685 | 63.28 | 2 | 396.2 | 2.5 |
| 0 3 6 | 1.4682 | 63.29 | 2 | 353.3 | 2.0 |
| 2 5 −4 | 1.4645 | 63.47 | 2 | 485.1 | 3.7 |
| −3 4 4 | 1.4551 | 63.93 | 2 | 365.2 | 2.0 |
| 4 0 −5 | 1.4473 | 64.31 | 2 | 460.8 | 3.2 |
| 2 4 −7 | 1.4446 | 64.45 | 2 | 389.3 | 2.3 |
| 4 −4 2 | 1.4409 | 64.63 | 2 | 409.6 | 2.5 |
| 2 3 −8 | 1.4346 | 64.95 | 2 | 430.1 | 2.7 |
| 2 5 −5 | 1.4312 | 65.12 | 2 | 399.0 | 2.3 |
| 2 −6 5 | 1.4192 | 65.74 | 2 | 562.2 | 4.6 |
| 4 2 −1 | 1.4136 | 66.04 | 2 | 616.0 | 5.4 |
| 4 −4 3 | 1.4003 | 66.75 | 2 | 443.1 | 2.7 |
| 4 0 3 | 1.3923 | 67.18 | 2 | 441.8 | 2.7 |
| 4 −3 4 | 1.3864 | 67.50 | 2 | 427.4 | 2.5 |
| 2 −5 7 | 1.3842 | 67.63 | 2 | 751.7 | 7.7 |
| −1 4 6 | 1.3462 | 69.81 | 2 | 388.7 | 1.9 |

### Limits

Texture, absorption, anomalous scattering and diffuse scattering are left out. No thermal factors or expansion could be calculated for S5, since too many of its interpolated phonons in PET-MAD are imaginary. No neutron scattering length is tabulated for Po in pymatgen, so there is no neutron pattern.

DFT did not finish relaxing S5, so its peaks' angles, and their shifts in PET-MAD's cell, are for a cell that isn't at DFT's minimum.
